# Simulated properties of RbVPo3, polymorph S1

The nominal charges in RbVPo3 are Rb +1, V +5 and Po -2. A structure search gave the polymorphs and their orderings their names. PET-MAD and PET-OMat are open learned potentials, and are named wherever they're used. Our DFT code, like VASP, is a plane-wave DFT code. These logs supplement a report on the compound, whose other calculations supply the inputs that aren't derived here.

S1, an ordered state, as partly relaxed in r²SCAN+rVV10 with no U, in fractional coordinates:
P-1; a 6.494, b 7.726, c 8.099, α 70.5, β 81.3, γ 76.3
Rb 2i 0.279 0.366 0.338
V 2i 0.803 0.003 0.944
Po 2i 0.603 0.741 0.158
Po 2i 0.150 0.753 0.909
Po 2i 0.200 0.885 0.418
Rb has 10 Po at 3.69–4.29 Å; V has 5 Po at 2.63–2.94 Å; V–V contacts of 2.83 Å; Po–Po contacts of 3.16 Å.
By those neighbours, the Rb polyhedra share corners, edges and faces with one another and form a three-dimensional network; the V polyhedra share edges with one another and form chains. All the bonds between cations and anions together form a three-dimensional network.

A calculation below may use another cell or other axes, or relax the structure again.

## Magnetism of RbVPo3, polymorph S1

These runs are our DFT code's, and start from VASP's structure. Unless another functional is named they are based on r²SCAN, with a Hubbard U where the polymorph has one.

These runs look for the magnetic ground state. They fix a Hubbard U, try several fillings of the open shells, and go on to compare spin orders where there are any to compare.

Starting structure, polymorph S1, from a relaxation in r²SCAN+rVV10 that didn't meet its tolerances
atoms  volume (Å³ an atom)
10     37.096

The state that goes on, after relaxation of the cell and atoms in r²SCAN+D4, polymorph S1
state    atoms  volume (Å³ an atom)  space group  E (eV)         gap (eV)  moments (μB)
start 1  10     38.189               P-1          -113827.07554  0.055     V +1.58,+1.57 Po -0.13,-0.16,-0.08,-0.08,-0.16,-0.14

The primitive cell to which the supercells and wavevectors below refer, and its spins, polymorph S1
a =   6.6212   0.0552   0.0428  (Å; length 6.622)
b =   1.9123   7.5076   0.0091  (Å; length 7.747)
c =   1.3222   2.4726   7.7063  (Å; length 8.201)
element  fractional position   moment (μB)
V        0.7582 0.0214 0.9378  +1.58
V        0.2433 0.9803 0.0624  +1.57

Collinear spin orders in r²SCAN, polymorph S1: the lowest 14 of 17, each against parallel spins in its own supercell (rows of the matrix on the primitive cell)
supercell    spins     above parallel (meV a primitive cell)  gap (eV)
100/010/002  uddu      -55.228                                0.25
100/011/002  uudd      -48.487                                0.20
100/010/004  uuuuduud  -27.620                                0.10
100/020/001  uddu      -1.370                                 0.13
101/011/002  uddu      69.526                                 0.00
110/020/001  uudd      70.727                                 0.03
101/010/002  uudd      74.893                                 0.00
200/010/001  uddu      83.563                                 0.00
101/011/002  uudd      115.243                                0.13
101/010/002  uddu      117.322                                0.00
200/010/001  uudd      130.463                                0.00
110/020/001  uddu      151.394                                0.00
100/010/003  uuuddd    159.617                                0.01
100/010/001  ud        165.396                                0.00

The order that is called the lowest from here on, polymorph S1
uddu in 100/010/002
By total energy a primitive cell, a run in another supercell lies below it, because the two supercells' parallel starts differ by more than its lead over that run. That can come from their k-meshes, or from a parallel start trapped in a higher state, which would flatter its supercell's orders, so this order may not be the lowest.

Heisenberg fit, E = −Σ J s·s′ over pairs of unit spins within 8.25 Å, polymorph S1: 17 orders, rms energy 118.762 meV, rms miss of an order that is left out 29.700 meV
pair  distance (Å)  pairs a cell  J (meV)         error (meV)
V–V   3.44–3.45     2             43.894          3.298
V–V   6.62–6.62     2             2.550           2.364
V–V   7.42–7.42     1             not determined
V–V   7.67–7.67     2             not determined
V–V   7.75–7.75     2             not determined
V–V   8.20–8.20     2             not determined

Our DFT code, HSE06, polymorph S1, the lowest order, run in supercell 100/010/002
Crystal: 20 atoms, lattice volume = 763.779 Å³
Magnetization: 0.0000 μB (188.0000 up, 188.0000 down)
Absolute magnetization: 13.2789 μB (∫|ρ↑−ρ↓|, with the PAW one-centre terms)
E sigma→0 (E₀):  -227486.898611 eV

Our DFT code, HSE06, polymorph S1, a rival (uu in 100/010/001), run in supercell 100/010/002
Crystal: 20 atoms, lattice volume = 763.779 Å³
Magnetization: 4.0000 μB (190.0000 up, 186.0000 down)
Absolute magnetization: 13.0740 μB (∫|ρ↑−ρ↓|, with the PAW one-centre terms)
E sigma→0 (E₀):  -227486.702498 eV

That rival above the lowest order, polymorph S1. It is the closest among the orders that fit one supercell with the lowest, kept their moments before the hybrid and differ from it in the fitted pairs' alignments. The hybrid's difference is rounded to a hundredth of a meV
functional  meV a primitive cell
r²SCAN      55.228
HSE06       98.060
other orders that lie below that rival in r²SCAN and weren't run in HSE06: 3, the nearest within 6.741 meV of the lowest

The lowest order after its own relaxation in r²SCAN+D4, polymorph S1. A supercell has its own k-mesh, so this energy doesn't compare with the primitive cell's
state         atoms  volume (Å³ an atom)  space group  E (eV)         gap (eV)  moments (μB)
lowest order  20     38.124               P-1          -227654.28298  0.098     V +1.78,-1.78,-1.78,+1.78 Po |m| 0.01 to 0.16



Our DFT code, the lowest of the runs with spin–orbit coupling, polymorph S1. Fully relativistic potentials give this energy a zero of its own
Magnetization: |M| = 0.0000 μB,  M = (-0.0000, -0.0000, -0.0000) μB
E sigma→0 (E₀):  -226887.990510 eV

### Limits

An order is the lowest only among the collinear ones that were tried, and on the one state of the open shells that they started from. Any temperature is for classical spins with fitted couplings. For an open f shell that isn't half filled, those leave out the shell's large anisotropy, and the temperature is no prediction.

## Thermal conductivity of the lattice of polymorph S1

The potential here is PET-MAD (pet-mad-s v1.6.0), an open one that learned r²SCAN and covers these elements. It has no spin–orbit coupling, and no bar covers that. Po is given a mass of 208.98, and the heat and damage of radioactive decay are left out.

Phonons carry heat in two ways. Each mode travels as a particle until it is scattered, which gives κ = Σ c·v·v·τ/V from its heat capacity c, group velocity v and lifetime τ. Where branches lie closer together than their widths, heat also passes between them like a wave. That second part, the coherence, comes from the terms of the Green–Kubo formula that join two different branches at one wave vector, each weighted by a Lorentzian of their difference in frequency with the sum of their widths. It is negligible in simple crystals, but its share grows with temperature, and it can dominate in large or soft cells. Both need the modes' widths, and so the cubic part of the energy.

### Polymorph S1

The structure (10 atoms in the primitive cell) is at rest in the potential, and its harmonic constants come from a supercell of 120 atoms.

#### How anharmonic it is

Six supercells were drawn at each temperature from the harmonic phonons' own distribution of displacements, with zero-point motion and without modes under 0.3 THz. The measure is the rms of the force that the harmonic constants miss, over the rms of the whole force. Perturbation theory is taken here to be rough where that passes 0.4.

| T (K) | All atoms | V | Rb | Po |
| --- | --- | --- | --- | --- |
| 100 | 0.157 | 0.147 | 0.295 | 0.155 |
| 300 | 0.254 | 0.212 | 0.394 | 0.260 |
| 600 | 0.363 | 0.325 | 0.486 | 0.368 |

#### Third-order force constants

Each atom of the primitive cell was moved by ±0.03 Å along each axis, together with each atom within 7.02 Å of it, in a supercell of 80 atoms. That took 13,536 supercells. From the force F on a third atom, Φ = −[F(+,+) − F(+,−) − F(−,+) + F(−,−)]/(4h²), where h is the step. The constants were kept for the 7,732 ordered sets of three atoms, the first in the primitive cell, that all lie within that range of one another. They should not depend on the order of the three, and averaging over the orders changed them by 0.92%. They should also sum to zero over any one atom, since moving the whole crystal costs nothing. The cut-off breaks that rule slightly, and restoring it changed them by 1.46%.

#### Widths

A mode decays into two others, or merges with one, at a rate given by the golden rule, and its width is that rate over 2π. The sum runs over a mesh of 900 wave vectors, of which 452 are distinct, with tetrahedra for the conservation of energy. Natural isotopes add a width that doesn't depend on temperature. Widths here are full widths in THz, and a lifetime is τ = 1/(2π × width). These are the optical modes at Γ. The rule fails for a mode that is wider than its frequency, and overstates the isotopes' width in a flat branch. No separate long-range electric term is added to the phonons, so the splitting of longitudinal from transverse optical modes is missing at Γ and rough near it.

| Mode | THz | Width at 100 K | 300 K | 600 K | From isotopes | Lifetime at 300 K (ps) |
| --- | --- | --- | --- | --- | --- | --- |
| 4 | 0.87 | 0.1402 | 0.4287 | 0.8590 | 0.0001 | 0.371 |
| 5 | 1.06 | 0.0135 | 0.0421 | 0.0846 | 0.0000 | 3.78 |
| 6 | 1.09 | 0.0338 | 0.1040 | 0.2086 | 0.0002 | 1.53 |
| 7 | 1.13 | 0.0243 | 0.0760 | 0.1526 | 0.0000 | 2.10 |
| 8 | 1.33 | 0.0436 | 0.1320 | 0.2642 | 0.0001 | 1.21 |
| 9 | 1.36 | 0.0315 | 0.0962 | 0.1928 | 0.0001 | 1.65 |
| 10 | 1.55 | 0.0814 | 0.2445 | 0.4892 | 0.0001 | 0.650 |
| 11 | 1.56 | 0.0483 | 0.1455 | 0.2911 | 0.0003 | 1.09 |
| 12 | 1.72 | 0.2572 | 0.7644 | 1.5275 | 0.0005 | 0.208 |
| 13 | 1.84 | 0.0378 | 0.1127 | 0.2254 | 0.0000 | 1.41 |
| 14 | 2.00 | 0.0402 | 0.1202 | 0.2403 | 0.0001 | 1.32 |
| 15 | 2.05 | 0.0306 | 0.0924 | 0.1850 | 0.0000 | 1.72 |
| 16 | 2.14 | 0.0544 | 0.1619 | 0.3236 | 0.0001 | 0.982 |
| 17 | 2.28 | 0.0409 | 0.1213 | 0.2424 | 0.0004 | 1.31 |
| 18 | 2.29 | 0.0751 | 0.2217 | 0.4427 | 0.0023 | 0.710 |
| 19 | 2.35 | 0.0211 | 0.0630 | 0.1259 | 0.0000 | 2.53 |
| 20 | 2.51 | 0.0492 | 0.1521 | 0.3053 | 0.0001 | 1.05 |
| 21 | 2.52 | 0.0174 | 0.0536 | 0.1077 | 0.0000 | 2.97 |
| 22 | 3.10 | 0.0316 | 0.0925 | 0.1847 | 0.0000 | 1.72 |
| 23 | 3.32 | 0.0336 | 0.1020 | 0.2043 | 0.0000 | 1.56 |
| 24 | 3.43 | 0.0345 | 0.1014 | 0.2025 | 0.0000 | 1.57 |
| 25 | 5.99 | 0.0597 | 0.1910 | 0.3854 | 0.0001 | 0.833 |
| 26 | 6.31 | 0.0412 | 0.1352 | 0.2732 | 0.0001 | 1.18 |
| 27 | 7.02 | 0.0388 | 0.1109 | 0.2207 | 0.0001 | 1.43 |
| 28 | 7.12 | 0.0265 | 0.0755 | 0.1503 | 0.0000 | 2.11 |
| 29 | 8.44 | 0.0471 | 0.1191 | 0.2336 | 0.0007 | 1.33 |
| 30 | 8.48 | 0.0245 | 0.0617 | 0.1209 | 0.0003 | 2.57 |

Over the whole mesh at 300 K, with the branches numbered by frequency and the means weighted by heat capacity:

| Branch | Mean THz | Heat capacity (kJ/(m³ K)) | Mean speed (km/s) | Mean width (THz) | Particle conductivity (mW/(m K)) |
| --- | --- | --- | --- | --- | --- |
| 1 | 0.55 | 35.6 | 0.727 | 0.1082 | 23.4 |
| 2 | 0.66 | 35.6 | 0.749 | 0.1284 | 23.7 |
| 3 | 0.80 | 35.6 | 0.652 | 0.1437 | 23.4 |
| 4 | 0.94 | 35.6 | 0.435 | 0.1579 | 3.9 |
| 5 | 1.01 | 35.6 | 0.344 | 0.1044 | 3.1 |
| 6 | 1.09 | 35.6 | 0.428 | 0.1283 | 4.3 |
| 7 | 1.20 | 35.5 | 0.406 | 0.1348 | 3.4 |
| 8 | 1.28 | 35.5 | 0.366 | 0.1341 | 2.7 |
| 9 | 1.38 | 35.5 | 0.339 | 0.1852 | 1.9 |
| 10 | 1.48 | 35.5 | 0.350 | 0.1882 | 1.9 |
| 11 | 1.57 | 35.5 | 0.368 | 0.2100 | 1.8 |
| 12 | 1.66 | 35.4 | 0.298 | 0.3248 | 0.8 |
| 13 | 1.75 | 35.4 | 0.310 | 0.2028 | 1.3 |
| 14 | 1.90 | 35.4 | 0.393 | 0.1597 | 2.2 |
| 15 | 2.03 | 35.3 | 0.260 | 0.1499 | 1.2 |
| 16 | 2.11 | 35.3 | 0.264 | 0.1423 | 1.2 |
| 17 | 2.24 | 35.3 | 0.271 | 0.1240 | 1.3 |
| 18 | 2.31 | 35.3 | 0.195 | 0.1098 | 0.8 |
| 19 | 2.38 | 35.2 | 0.181 | 0.1011 | 0.7 |
| 20 | 2.48 | 35.2 | 0.172 | 0.1246 | 0.6 |
| 21 | 2.55 | 35.2 | 0.191 | 0.1181 | 0.8 |
| 22 | 3.03 | 35.0 | 0.115 | 0.0887 | 0.4 |
| 23 | 3.27 | 34.9 | 0.224 | 0.0933 | 1.2 |
| 24 | 3.40 | 34.8 | 0.317 | 0.0915 | 2.5 |
| 25 | 5.79 | 33.2 | 0.582 | 0.1957 | 3.6 |
| 26 | 6.37 | 32.7 | 0.147 | 0.1229 | 0.4 |
| 27 | 6.93 | 32.2 | 0.248 | 0.1195 | 1.1 |
| 28 | 7.27 | 31.9 | 0.320 | 0.1311 | 2.1 |
| 29 | 8.43 | 30.7 | 0.161 | 0.0928 | 0.5 |
| 30 | 8.55 | 30.6 | 0.153 | 0.0487 | 1.0 |

The heat capacity comes to 1.04 MJ/(m³ K), and the last column to 0.117 W/(m K). The mean mode moves at 0.33 km/s and has a width of 0.14 THz, against a mean spacing between branches of 8.61/30 = 0.29 THz. Weighted by the particle conductivity, the median speed is 0.89 km/s, the median lifetime 2.4 ps and the median mean free path 1.9 nm.

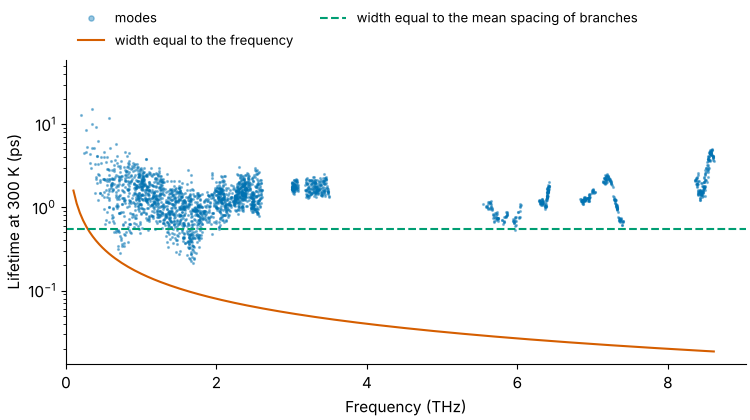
The lifetimes at 300 K of 2,500 modes of S1, picked at random from the mesh's distinct wave vectors. Modes below the dashed line overlap their neighbours, as do some above it where branches crowd. Below the solid line a mode would hardly oscillate, and none of those drawn lies there.

#### The conductivity

Conductivities are in W/(m K). x, y and z are the Cartesian axes in which the conventional cell's unit vectors are a = (1.000, −0.010, 0.015), b = (0.235, 0.972, −0.014), c = (0.172, 0.292, 0.941).

| T (K) | xx | yy | zz | yz | xz | xy | Mean as particles | Mean between branches | Mean in total | Width ÷ frequency, capped at 100%, mean by heat capacity |
| --- | --- | --- | --- | --- | --- | --- | --- | --- | --- | --- |
| 50 | 0.874 | 0.414 | 0.786 | 0.105 | −0.110 | −0.070 | 0.653 | 0.038 | 0.691 | 1.8% |
| 100 | 0.517 | 0.229 | 0.441 | 0.053 | −0.068 | −0.043 | 0.337 | 0.059 | 0.396 | 3.2% |
| 150 | 0.396 | 0.172 | 0.329 | 0.037 | −0.052 | −0.033 | 0.229 | 0.070 | 0.299 | 4.5% |
| 200 | 0.332 | 0.145 | 0.273 | 0.028 | −0.044 | −0.028 | 0.174 | 0.076 | 0.250 | 5.9% |
| 300 | 0.265 | 0.120 | 0.217 | 0.020 | −0.036 | −0.023 | 0.117 | 0.084 | 0.201 | 8.6% |
| 400 | 0.230 | 0.109 | 0.188 | 0.016 | −0.032 | −0.020 | 0.088 | 0.088 | 0.176 | 11.4% |
| 500 | 0.208 | 0.104 | 0.170 | 0.013 | −0.029 | −0.019 | 0.071 | 0.090 | 0.161 | 14.2% |
| 600 | 0.193 | 0.100 | 0.158 | 0.012 | −0.027 | −0.018 | 0.059 | 0.092 | 0.151 | 16.9% |
| 750 | 0.178 | 0.098 | 0.145 | 0.010 | −0.025 | −0.016 | 0.047 | 0.093 | 0.140 | 20.9% |
| 900 | 0.167 | 0.098 | 0.136 | 0.009 | −0.023 | −0.016 | 0.039 | 0.094 | 0.134 | 24.7% |

At 300 K the principal values are 0.115, 0.198 and 0.289, and the terms between branches give 42% of the mean. From 300 to 600 K the mean goes as T to the power −0.41, where particles with a classical heat capacity would give −1. The value at 50 K hangs on few modes, and is the least sure.

With the heat capacity C, the mean conductivity gives the diffusivity κ/C, which sets how fast a change of temperature spreads, and the effusivity √(κC), which sets how much heat a surface takes up.

| T (K) | κ (W/(m K)) | C (MJ/(m³ K)) | Diffusivity (mm²/s) | Effusivity (W √s/(m² K)) |
| --- | --- | --- | --- | --- |
| 100 | 0.396 | 0.884 | 0.448 | 590 |
| 300 | 0.201 | 1.04 | 0.193 | 460 |
| 600 | 0.151 | 1.06 | 0.142 | 400 |

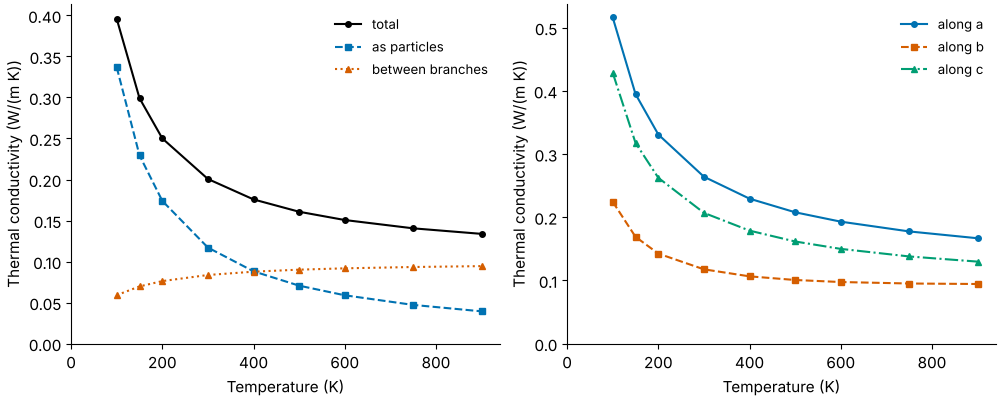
The lattice's thermal conductivity of S1, from the first run (on a mesh, with Lorentzian lines), as the mean over directions with its two parts (left), and in total along the conventional cell's axes (right).

#### Which phonons carry it

| Frequency (THz) | Particle conductivity at 300 K (mW/(m K)) |
| --- | --- |
| 0.00 to 0.43 | 31.6 |
| 0.43 to 0.86 | 36.9 |
| 0.86 to 1.29 | 18.4 |
| 1.29 to 1.72 | 7.6 |
| 1.72 to 2.15 | 5.3 |
| 2.15 to 2.58 | 4.3 |
| 2.58 to 3.01 | 0.1 |
| 3.01 to 3.44 | 3.7 |
| 3.44 to 3.88 | 0.3 |
| 3.88 to 4.31 | 0.0 |
| 4.31 to 4.74 | 0.0 |
| 4.74 to 5.17 | 0.0 |
| 5.17 to 5.60 | 0.1 |
| 5.60 to 6.03 | 3.5 |
| 6.03 to 6.46 | 0.4 |
| 6.46 to 6.89 | 0.2 |
| 6.89 to 7.32 | 2.8 |
| 7.32 to 7.75 | 0.2 |
| 7.75 to 8.18 | 0.0 |
| 8.18 to 8.61 | 1.5 |

| Mean free path up to (nm) | Share of the particle conductivity |
| --- | --- |
| 0.12 | 0.3% |
| 0.24 | 2.6% |
| 0.48 | 13.7% |
| 0.96 | 35.1% |
| 1.9 | 50.1% |
| 3.9 | 63.8% |
| 7.7 | 76.4% |
| 15 | 86.1% |
| 31 | 98.9% |

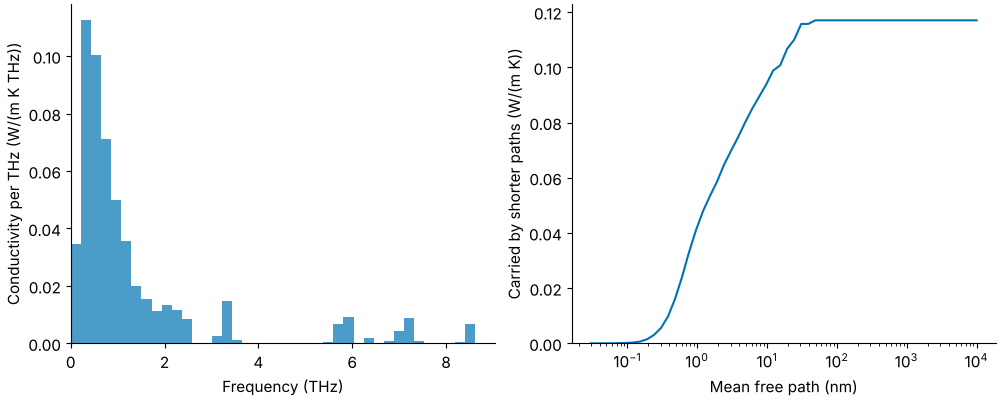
Which phonons of S1 carry the particle part of the conductivity at 300 K, by frequency (left) and accumulated over mean free path (right). Half of it comes from under 0.7 THz, and half from paths shorter than 1.9 nm.

Walls a distance L apart add a rate of about v/L to each mode. This is the mean conductivity with them, taking the terms between branches as unchanged, beside that of an isotopically pure crystal.

| T (K) | Large crystal | L = 10 nm | L = 30 nm | L = 100 nm | L = 1,000 nm | No isotopes |
| --- | --- | --- | --- | --- | --- | --- |
| 100 | 0.396 | 0.246 | 0.305 | 0.353 | 0.390 | 0.396 |
| 300 | 0.201 | 0.171 | 0.186 | 0.195 | 0.200 | 0.201 |
| 600 | 0.151 | 0.141 | 0.146 | 0.149 | 0.150 | 0.151 |

#### Convergence

At 300 K, as means over directions in W/(m K):

| Run | Wave vectors | Range of the constants (Å) | As particles | Between branches | Total |
| --- | --- | --- | --- | --- | --- |
| Main | 900 | 7.02 | 0.117 | 0.084 | 0.201 |
| Coarser mesh | 392 | 7.02 | 0.113 | 0.084 | 0.196 |
| Coarser mesh and shorter range | 392 | 5.79 | 0.119 | 0.083 | 0.202 |

The potential was tested against r²SCAN+rVV10 in a cell of 20 atoms of S1, at rest and with every atom moved at random by about 0.06 Å along each axis, one way and then the opposite way. The part of the forces that changes sign is harmonic, and the part that keeps its sign is anharmonic.

| Part | DFT's rms force (eV/Å) | The potential's over DFT's, by least squares | Rms miss |
| --- | --- | --- | --- |
| Harmonic | 0.3338 | 0.96 | 12% |
| Anharmonic | 0.0503 | 0.81 | 30% |

The runs' differences give an error bar on the mean at 300 K. Where the finer mesh gives more, what a mesh misses is taken to go as its spacing. The particle part goes as the harmonic constants to the power 3.5, over the square of the cubic ones, and the coherence roughly as the root of the harmonic ones. Scaling each set to match DFT's forces gives the last two rows.

| Source | Arithmetic | Change (W/(m K)) |
| --- | --- | --- |
| Mesh, carried on to an endless one | (0.201 − 0.196)/(∛(900/392) − 1) | 0.016 |
| Range of the constants | 0.202 − 0.196 | 0.006 |
| The potential against DFT, in the particle part | 0.117 × (0.81²/0.96^3.5 − 1) | −0.028 |
| The potential against DFT, in the coherence | 0.084 × (1/√0.96 − 1) | 0.002 |

The root of the sum of their squares is 0.033 W/(m K).

A finite mesh misses the longest sound waves, and relaxation times treat collisions that keep the crystal momentum as if they resisted the flow. Both tend to make the value too low, and leaving out four-phonon scattering and defects makes it too high.

### The polymorph's values

At 300 K the mean is 0.20 ± 0.03 W/(m K). That bar is the mean's alone, and covers the mesh and the range of the third-order constants, and the potential's difference from DFT. It doesn't cover the harmonic supercell's size, four-phonon scattering, the shift of frequencies with temperature or defects, which may matter more.

At 300 K S1 conducts 0.264, 0.118 and 0.207 W/(m K) along its conventional axes a, b and c. Half of its particle part comes from mean free paths under 1.9 nm, and grains of 30 nm would bring the mean down to 0.186 W/(m K).

In S1 the modes' widths at 300 K average 9% of their frequencies, counting none as over 100%, and modes wider than their frequency hold 0.0% of the heat capacity. The theory takes the widths to be small, so the value is far rougher than its bar. As relaxed in the potential, S1 has only the symmetry P1 within the tolerance used, so tensors' entries that DFT's P-1 forbids, and small differences between its equal sites, shouldn't be trusted. This potential isn't exactly invariant under rotation, so that need not be a real distortion. For Rb in S1 49% of the rms force isn't harmonic at 600 K, so that element's motion is rough from there. No separate long-range electric term is added to the phonons, so the splitting of longitudinal from transverse optical modes is missing at Γ and rough near it. The values are for a perfect crystal, and assume that the phase survives at each temperature.



## Powder patterns and thermal motion of polymorph S1

DFT here is VASP in r²SCAN+rVV10.

The potential here is PET-MAD (pet-mad-s v1.6.0), an open one that learned r²SCAN and covers these elements. It has no spin–orbit coupling, and no bar covers that. Po is given a mass of 208.98, and the heat and damage of radioactive decay are left out.

A powder pattern is how a laboratory would recognise the phase. The lines' places follow from the cell by Bragg's law, λ = 2d sin θ, and their strengths from the structure factor F = Σ f·exp(−2π² g·U·g)·exp(2πi g·r), summed over the atoms. Here g is the reciprocal vector of length 1/d, r an atom's place, U its tensor of mean square displacements, and f its scattering strength. For X-rays f starts at the atomic number and falls with sin θ/λ, and for neutrons it's a fixed length, which doesn't grow with the atomic number. Both come from standard tables for neutral, natural atoms. The wavelength is set to λ = 1.5406 Å (copper Kα₁) throughout.

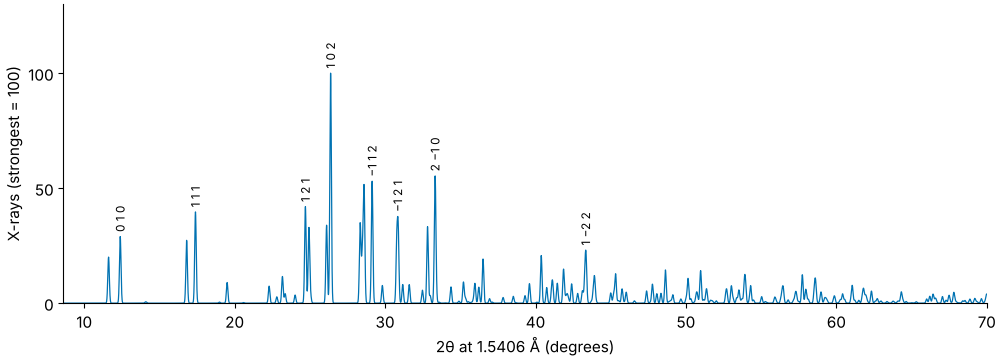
The calculated powder pattern of S1, for X-rays. Lines are given a full width of 0.12°, and some strong peaks are labelled, in the conventional cell of S1, by the reflection that adds the most at their top.

### Polymorph S1

DFT's static cell, in P-1, has a = 6.494, b = 7.726 and c = 8.099 Å, with α = 70.5°, β = 81.3° and γ = 76.3°. No thermal expansion could be calculated for it, so that cell is used, and a warm sample's lines would shift.

#### Thermal motion

An atom of mass m has U = Σ E·e·e*/(m·ω²), averaged over the mesh's wave vectors and summed over the branches, where E is a mode's energy with its zero-point part and e the atom's part of its eigenvector. These come from PET-MAD's harmonic phonons, on a mesh of 12×12×12. A finite mesh misses a little of the longest waves' motion. At 300 K the distinct sites have the following, in Å², with B = 8π²U for the mean.

| Element and Wyckoff letter | x | y | z | Least U | Middle | Greatest | Mean U | B |
| --- | --- | --- | --- | --- | --- | --- | --- | --- |
| V i | 0.8029 | 0.0030 | 0.9440 | 0.0146 | 0.0163 | 0.0204 | 0.0171 | 1.35 |
| Rb i | 0.2793 | 0.3659 | 0.3376 | 0.0308 | 0.0404 | 0.0681 | 0.0464 | 3.67 |
| Po i | 0.6032 | 0.7407 | 0.1582 | 0.0147 | 0.0180 | 0.0353 | 0.0227 | 1.79 |
| Po i | 0.1504 | 0.7534 | 0.9090 | 0.0146 | 0.0198 | 0.0335 | 0.0226 | 1.79 |
| Po i | 0.2005 | 0.8854 | 0.4183 | 0.0152 | 0.0188 | 0.0297 | 0.0212 | 1.68 |

| T (K) | Mean U of V | Mean U of Rb | Mean U of Po |
| --- | --- | --- | --- |
| 0 | 0.0022 | 0.0042 | 0.0017 |
| 100 | 0.0063 | 0.0159 | 0.0076 |
| 200 | 0.0116 | 0.0311 | 0.0148 |
| 300 | 0.0171 | 0.0464 | 0.0222 |
| 400 | 0.0226 | 0.0618 | 0.0295 |
| 600 | 0.0338 | 0.0927 | 0.0443 |
| 900 | 0.0505 | 0.1389 | 0.0664 |

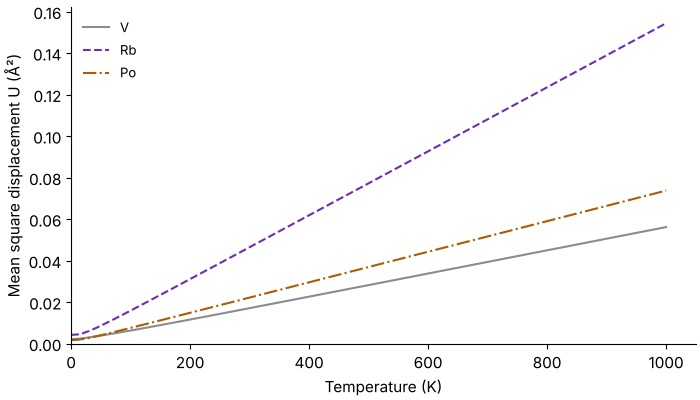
The harmonic mean square displacement along one direction in S1, averaged over directions and over each element's atoms. What remains at 0 K is zero-point motion.

#### The strongest X-ray line, worked through

For 1 0 2, d = 3.3759 Å, so 2θ = 26.38° and sin θ/λ = 0.1481 per Å. Each element's sum is over its atoms in the calculated cell of 10, and holds their phases and thermal factors.

| Element | f (electrons) | Sum, real part | Imaginary part |
| --- | --- | --- | --- |
| V | 18.72 | −0.705 | 0.000 |
| Rb | 31.75 | 1.779 | 0.000 |
| Po | 75.27 | 5.450 | 0.000 |

Adding f times each sum gives |F| = 453.5 electrons. The line's strength is |F|² times the number of equivalent reflections, 2, times the Lorentz and polarisation factor (1 + cos²2θ)/(sin²θ·cos θ) = 35.6.

#### Lines

From 2θ = 3.1° to 70°, 162 distinct reflections reach 1% of the strongest for X-rays. These are the 150 strongest. Reflections that overlap are listed apart.

| h k l | d (Å) | 2θ (°) | Equivalents | X-ray F (electrons) | X-ray strength (strongest = 100) |
| --- | --- | --- | --- | --- | --- |
| 0 0 1 | 7.6102 | 11.62 | 2 | 87.3 | 20.0 |
| 0 1 0 | 7.1354 | 12.39 | 2 | 112.0 | 28.9 |
| 1 1 0 | 5.2702 | 16.81 | 2 | 148.4 | 27.3 |
| 1 1 1 | 5.0939 | 17.40 | 2 | 185.3 | 39.7 |
| 0 1 −1 | 4.5484 | 19.50 | 2 | 99.1 | 9.0 |
| −1 1 1 | 3.9848 | 22.29 | 2 | 103.4 | 7.4 |
| 0 1 2 | 3.8970 | 22.80 | 2 | 64.6 | 2.8 |
| 1 1 −1 | 3.8348 | 23.18 | 2 | 134.8 | 11.6 |
| 0 0 2 | 3.8051 | 23.36 | 2 | 80.9 | 4.1 |
| 0 2 1 | 3.7019 | 24.02 | 2 | 77.1 | 3.5 |
| 1 2 1 | 3.6010 | 24.70 | 2 | 274.3 | 42.0 |
| 0 2 0 | 3.5677 | 24.94 | 2 | 244.0 | 32.6 |
| 1 −1 1 | 3.5526 | 25.05 | 2 | 78.5 | 3.3 |
| 1 2 0 | 3.4098 | 26.11 | 2 | 261.3 | 33.9 |
| 1 0 2 | 3.3759 | 26.38 | 2 | 453.5 | 100.0 |
| 1 0 −2 | 3.1474 | 28.33 | 2 | 209.7 | 18.4 |
| 2 0 0 | 3.1447 | 28.36 | 2 | 202.4 | 17.1 |
| 0 2 2 | 3.1325 | 28.47 | 2 | 153.7 | 9.8 |
| 2 1 1 | 3.1287 | 28.51 | 2 | 173.0 | 12.3 |
| 1 2 2 | 3.1196 | 28.59 | 2 | 236.8 | 23.0 |
| 2 1 0 | 3.1170 | 28.62 | 2 | 259.4 | 27.5 |
| −1 1 2 | 3.0621 | 29.14 | 2 | 367.1 | 53.0 |
| 0 1 −2 | 2.9939 | 29.82 | 2 | 142.6 | 7.6 |
| 0 2 −1 | 2.9027 | 30.78 | 2 | 271.0 | 25.7 |
| −1 2 1 | 2.8942 | 30.87 | 2 | 296.0 | 30.5 |
| 1 −2 0 | 2.8668 | 31.17 | 2 | 154.2 | 8.1 |
| 2 0 −1 | 2.8285 | 31.61 | 2 | 156.3 | 8.1 |
| 2 2 1 | 2.7543 | 32.48 | 2 | 134.4 | 5.6 |
| 1 1 −2 | 2.7264 | 32.82 | 2 | 330.4 | 33.3 |
| 2 1 2 | 2.7123 | 33.00 | 2 | 103.8 | 3.2 |
| 2 1 −1 | 2.6897 | 33.28 | 2 | 144.1 | 6.1 |
| 2 −1 0 | 2.6861 | 33.33 | 2 | 411.3 | 49.9 |
| 1 −1 2 | 2.6807 | 33.40 | 2 | 109.5 | 3.5 |
| 1 1 3 | 2.6063 | 34.38 | 2 | 160.1 | 7.1 |
| 2 2 2 | 2.5469 | 35.21 | 2 | 186.5 | 9.1 |
| 0 0 3 | 2.5367 | 35.35 | 2 | 86.5 | 1.9 |
| 0 3 1 | 2.5020 | 35.86 | 2 | 68.8 | 1.2 |
| 2 −1 1 | 2.4946 | 35.97 | 2 | 184.6 | 8.5 |
| 1 2 3 | 2.4774 | 36.23 | 2 | 168.2 | 6.9 |
| 0 2 3 | 2.4589 | 36.51 | 2 | 282.0 | 19.2 |
| 1 3 2 | 2.4312 | 36.94 | 2 | 91.1 | 2.0 |
| 0 3 2 | 2.3752 | 37.85 | 2 | 104.2 | 2.4 |
| 2 0 −2 | 2.3351 | 38.52 | 2 | 117.5 | 3.0 |
| 1 0 −3 | 2.2906 | 39.30 | 2 | 126.0 | 3.3 |
| 0 2 −2 | 2.2742 | 39.60 | 2 | 205.1 | 8.5 |
| 2 3 1 | 2.2318 | 40.38 | 2 | 327.3 | 20.7 |
| 2 1 3 | 2.2128 | 40.74 | 2 | 189.2 | 6.8 |
| 1 2 −2 | 2.1958 | 41.07 | 2 | 163.6 | 5.0 |
| 2 1 −2 | 2.1923 | 41.14 | 2 | 201.5 | 7.5 |
| 2 2 3 | 2.1768 | 41.45 | 2 | 215.1 | 8.4 |
| −1 3 1 | 2.1563 | 41.86 | 2 | 278.9 | 13.9 |
| 3 1 1 | 2.1500 | 41.99 | 2 | 99.8 | 1.8 |
| 2 −1 2 | 2.1451 | 42.09 | 2 | 132.2 | 3.1 |
| 1 3 3 | 2.1421 | 42.15 | 2 | 85.9 | 1.3 |
| −1 2 3 | 2.1398 | 42.20 | 2 | 81.8 | 1.2 |
| 3 1 0 | 2.1300 | 42.40 | 2 | 220.0 | 8.4 |
| 2 3 0 | 2.1111 | 42.80 | 2 | 157.9 | 4.2 |
| 3 0 0 | 2.0965 | 43.11 | 2 | 172.5 | 5.0 |
| 1 −3 0 | 2.0906 | 43.24 | 2 | 86.7 | 1.2 |
| 0 3 3 | 2.0883 | 43.29 | 2 | 239.5 | 9.5 |
| 1 −2 2 | 2.0858 | 43.35 | 2 | 250.3 | 10.3 |
| 1 3 −1 | 2.0845 | 43.38 | 2 | 225.8 | 8.4 |
| 3 0 1 | 2.0634 | 43.84 | 2 | 166.6 | 4.5 |
| 1 1 −3 | 2.0602 | 43.91 | 2 | 195.4 | 6.1 |
| −1 3 2 | 2.0589 | 43.94 | 2 | 173.3 | 4.8 |
| 3 1 2 | 2.0129 | 45.00 | 2 | 171.2 | 4.4 |
| 2 −2 1 | 2.0045 | 45.20 | 2 | 167.6 | 4.2 |
| 0 1 4 | 1.9992 | 45.32 | 2 | 290.6 | 12.6 |
| 3 0 −1 | 1.9815 | 45.75 | 2 | 206.3 | 6.2 |
| 1 2 4 | 1.9701 | 46.03 | 2 | 180.5 | 4.7 |
| 1 4 1 | 1.9170 | 47.38 | 2 | 186.5 | 4.7 |
| 0 0 4 | 1.9025 | 47.77 | 2 | 226.0 | 6.8 |
| −2 1 3 | 1.8915 | 48.06 | 2 | 177.7 | 4.1 |
| 2 3 −1 | 1.8813 | 48.34 | 2 | 182.1 | 4.3 |
| 0 4 1 | 1.8705 | 48.64 | 2 | 337.1 | 14.4 |
| −1 3 3 | 1.8530 | 49.13 | 2 | 171.2 | 3.6 |
| 3 3 1 | 1.8346 | 49.65 | 2 | 111.1 | 1.5 |
| 1 3 4 | 1.8221 | 50.02 | 2 | 131.6 | 2.1 |
| 2 2 4 | 1.8184 | 50.13 | 2 | 134.8 | 2.2 |
| 3 2 −1 | 1.8178 | 50.14 | 2 | 267.6 | 8.5 |
| 3 3 2 | 1.8116 | 50.33 | 2 | 124.9 | 1.8 |
| 2 4 1 | 1.7990 | 50.70 | 2 | 154.8 | 2.8 |
| 3 2 3 | 1.7969 | 50.77 | 2 | 147.9 | 2.5 |
| 3 1 3 | 1.7908 | 50.95 | 2 | 217.4 | 5.4 |
| 1 4 3 | 1.7897 | 50.99 | 2 | 288.4 | 9.5 |
| 3 0 −2 | 1.7778 | 51.35 | 2 | 187.2 | 3.9 |
| 2 −2 2 | 1.7763 | 51.40 | 2 | 154.3 | 2.7 |
| 2 −3 0 | 1.7371 | 52.65 | 2 | 164.8 | 2.9 |
| 3 1 −2 | 1.7351 | 52.71 | 2 | 194.6 | 4.0 |
| 1 −2 3 | 1.7258 | 53.02 | 2 | 266.5 | 7.4 |
| 2 3 4 | 1.7224 | 53.13 | 2 | 135.3 | 1.9 |
| −3 1 2 | 1.7152 | 53.37 | 2 | 149.0 | 2.3 |
| 0 1 −4 | 1.7109 | 53.52 | 2 | 229.3 | 5.4 |
| 2 4 0 | 1.7049 | 53.72 | 2 | 133.4 | 1.8 |
| 3 −1 2 | 1.7000 | 53.89 | 2 | 286.7 | 8.3 |
| 3 3 3 | 1.6980 | 53.96 | 2 | 272.9 | 7.5 |
| −1 4 1 | 1.6902 | 54.23 | 2 | 110.5 | 1.2 |
| 2 0 4 | 1.6880 | 54.30 | 2 | 270.3 | 7.2 |
| 3 0 3 | 1.6826 | 54.49 | 2 | 118.1 | 1.4 |
| 3 −2 0 | 1.6676 | 55.02 | 2 | 114.1 | 1.2 |
| 1 −3 2 | 1.6670 | 55.04 | 2 | 130.5 | 1.6 |
| 1 4 −1 | 1.6437 | 55.89 | 2 | 157.7 | 2.3 |
| 1 1 −4 | 1.6413 | 55.98 | 2 | 116.4 | 1.3 |
| 2 3 −2 | 1.6325 | 56.31 | 2 | 131.9 | 1.6 |
| 2 −3 1 | 1.6301 | 56.40 | 2 | 218.3 | 4.3 |
| 0 4 −1 | 1.6281 | 56.47 | 2 | 243.5 | 5.4 |
| 1 2 5 | 1.6077 | 57.26 | 2 | 166.1 | 2.4 |
| 2 2 −3 | 1.6058 | 57.33 | 2 | 200.3 | 3.5 |
| 3 4 2 | 1.5960 | 57.72 | 2 | 192.5 | 3.2 |
| 4 2 1 | 1.5953 | 57.74 | 2 | 331.5 | 9.5 |
| −2 1 4 | 1.5900 | 57.96 | 2 | 226.3 | 4.4 |
| 0 2 5 | 1.5892 | 57.99 | 2 | 126.6 | 1.4 |
| 3 2 4 | 1.5855 | 58.13 | 2 | 138.4 | 1.6 |
| −3 2 2 | 1.5757 | 58.53 | 2 | 239.8 | 4.8 |
| −2 3 3 | 1.5738 | 58.61 | 2 | 279.2 | 6.5 |
| 2 0 −4 | 1.5737 | 58.61 | 2 | 139.4 | 1.6 |
| 4 0 1 | 1.5645 | 58.99 | 2 | 203.8 | 3.4 |
| 3 1 4 | 1.5592 | 59.21 | 2 | 129.5 | 1.4 |
| 3 0 −3 | 1.5567 | 59.32 | 2 | 138.4 | 1.6 |
| 1 3 5 | 1.5448 | 59.82 | 2 | 136.5 | 1.5 |
| 1 5 2 | 1.5432 | 59.89 | 2 | 174.6 | 2.4 |
| −3 1 3 | 1.5344 | 60.27 | 2 | 138.2 | 1.5 |
| −2 2 4 | 1.5311 | 60.41 | 2 | 226.8 | 4.0 |
| 2 2 5 | 1.5279 | 60.55 | 2 | 141.9 | 1.6 |
| 1 −4 1 | 1.5164 | 61.06 | 2 | 237.1 | 4.3 |
| 0 3 −3 | 1.5161 | 61.07 | 2 | 138.9 | 1.5 |
| 0 3 5 | 1.5127 | 61.22 | 2 | 128.7 | 1.2 |
| 1 0 5 | 1.5068 | 61.49 | 2 | 128.3 | 1.2 |
| 1 3 −3 | 1.5017 | 61.72 | 2 | 179.5 | 2.4 |
| 2 1 5 | 1.5000 | 61.80 | 2 | 198.8 | 2.9 |
| −1 1 5 | 1.4993 | 61.83 | 2 | 186.4 | 2.6 |
| 0 2 −4 | 1.4969 | 61.94 | 2 | 187.4 | 2.6 |
| 4 0 2 | 1.4955 | 62.01 | 2 | 142.6 | 1.5 |
| 2 1 −4 | 1.4885 | 62.33 | 2 | 212.6 | 3.3 |
| 2 3 5 | 1.4881 | 62.35 | 2 | 127.7 | 1.2 |
| 2 5 1 | 1.4801 | 62.72 | 2 | 159.6 | 1.8 |
| −3 3 1 | 1.4473 | 64.31 | 2 | 257.8 | 4.5 |
| −4 1 1 | 1.4451 | 64.42 | 2 | 136.0 | 1.2 |
| 4 0 −2 | 1.4143 | 66.00 | 2 | 164.4 | 1.7 |
| 2 3 −3 | 1.4107 | 66.19 | 2 | 154.1 | 1.5 |
| 2 5 0 | 1.4100 | 66.23 | 2 | 163.5 | 1.7 |
| −1 3 5 | 1.4065 | 66.42 | 2 | 230.4 | 3.4 |
| 3 4 −1 | 1.4035 | 66.57 | 2 | 157.3 | 1.6 |
| 2 4 5 | 1.3947 | 67.05 | 2 | 215.1 | 2.9 |
| 0 4 5 | 1.3903 | 67.29 | 2 | 142.2 | 1.2 |
| 3 5 2 | 1.3871 | 67.47 | 2 | 162.3 | 1.6 |
| 4 0 3 | 1.3864 | 67.51 | 2 | 156.1 | 1.5 |
| 2 5 4 | 1.3811 | 67.80 | 2 | 216.3 | 2.8 |
| 1 5 −1 | 1.3491 | 69.64 | 2 | 182.8 | 1.9 |
| 4 −2 0 | 1.3431 | 69.99 | 2 | 249.5 | 3.5 |

### Limits

As a test, six supercells were drawn from the harmonic phonons' own distribution of displacements, with zero-point motion. This is the rms force that the harmonic constants miss in them, as a share of the whole, at the first of 100, 300 and 600 K where it passes 40%. A large share need not shift an element's mean frequency much.

| T (K) | All atoms of S1 | V | Rb | Po |
| --- | --- | --- | --- | --- |
| 600 | 36% | 33% | 49% | 37% |

Texture, absorption, anomalous scattering and diffuse scattering are left out. No thermal expansion could be calculated for S1, so its cell is the static one, and a warm sample's lines would shift. As relaxed in the potential, S1 has only the symmetry P1 within the tolerance used, so tensors' entries that DFT's P-1 forbids, and small differences between its equal sites, shouldn't be trusted. This potential isn't exactly invariant under rotation, so that need not be a real distortion. For Rb in S1 49% of the rms force isn't harmonic at 600 K, so that element's motion is rough from there. No separate long-range electric term is added to the phonons, so the splitting of longitudinal from transverse optical modes is missing at Γ and rough near it. No neutron scattering length is tabulated for Po in pymatgen, so there is no neutron pattern.

DFT did not finish relaxing S1, so its peaks' angles, and their shifts in PET-MAD's cell, are for a cell that isn't at DFT's minimum.

## Local structure and the atoms' vibrations of polymorph S1

The potential here is PET-MAD (pet-mad-s v1.6.0), an open one that learned r²SCAN and covers these elements. It has no spin–orbit coupling, and no bar covers that. Po is given a mass of 208.98, and the heat and damage of radioactive decay are left out.

Total scattering and X-ray absorption fine structure see distances between atoms, blurred by vibration. Neighbours tend to move together, so the blur is less than their separate motions would give. For two atoms joined by the unit vector d, the mean square relative displacement is σ² = d·U₁·d + d·U₂·d − 2⟨(d·u₁)(d·u₂)⟩, where U is an atom's own mean square displacement and the last term is summed over all the phonons with their phases.

### Polymorph S1

The phonons are PET-MAD's, from a supercell of 120 atoms and a mesh of 12×12×12 wave vectors. Distances are those of its static structure, with no thermal expansion.

#### Near contacts

Each row is a set of contacts that symmetry makes equal, in the first shell of its two elements. Two elements are listed if their shortest distance is within 1.25 times the larger of their nearest-neighbour distances. A shell ends at the widest gap in their distances that begins within 1.35 times the shortest. σ² is in Å². The last column is the share of the two atoms' separate motion at 300 K that their moving together removes.

| Pair | Length (Å) | In the primitive cell | σ² at 20 K | σ² at 100 K | σ² at 200 K | σ² at 300 K | σ² at 450 K | σ² at 600 K | Correlation |
| --- | --- | --- | --- | --- | --- | --- | --- | --- | --- |
| V–V | 3.106 | 1 | 0.0032 | 0.0043 | 0.0066 | 0.0093 | 0.0136 | 0.0179 | 73% |
| V–V | 3.979 | 1 | 0.0047 | 0.0090 | 0.0159 | 0.0232 | 0.0344 | 0.0456 | 31% |
| Rb–V | 4.321 | 1 | 0.0060 | 0.0155 | 0.0294 | 0.0436 | 0.0650 | 0.0866 | 29% |
| Rb–V | 4.321 | 1 | 0.0060 | 0.0153 | 0.0290 | 0.0430 | 0.0641 | 0.0853 | 30% |
| Rb–V | 4.686 | 1 | 0.0058 | 0.0140 | 0.0263 | 0.0389 | 0.0581 | 0.0772 | 27% |
| Rb–V | 4.696 | 1 | 0.0057 | 0.0136 | 0.0255 | 0.0377 | 0.0562 | 0.0748 | 27% |
| Rb–V | 5.012 | 1 | 0.0080 | 0.0236 | 0.0455 | 0.0678 | 0.1014 | 0.1350 | 16% |
| Rb–V | 5.023 | 1 | 0.0081 | 0.0239 | 0.0462 | 0.0687 | 0.1028 | 0.1368 | 15% |
| V–Po | 2.589 | 1 | 0.0016 | 0.0018 | 0.0025 | 0.0034 | 0.0049 | 0.0064 | 91% |
| V–Po | 2.599 | 1 | 0.0016 | 0.0019 | 0.0026 | 0.0035 | 0.0050 | 0.0066 | 91% |
| V–Po | 2.654 | 1 | 0.0019 | 0.0023 | 0.0034 | 0.0047 | 0.0068 | 0.0089 | 87% |
| V–Po | 2.665 | 1 | 0.0020 | 0.0024 | 0.0036 | 0.0050 | 0.0072 | 0.0095 | 87% |
| V–Po | 2.678 | 1 | 0.0021 | 0.0024 | 0.0036 | 0.0051 | 0.0074 | 0.0097 | 84% |
| V–Po | 2.678 | 1 | 0.0020 | 0.0024 | 0.0035 | 0.0049 | 0.0071 | 0.0094 | 84% |
| V–Po | 2.718 | 1 | 0.0020 | 0.0025 | 0.0038 | 0.0054 | 0.0078 | 0.0103 | 82% |
| V–Po | 2.725 | 1 | 0.0020 | 0.0025 | 0.0038 | 0.0054 | 0.0078 | 0.0102 | 83% |
| V–Po | 2.914 | 1 | 0.0026 | 0.0039 | 0.0065 | 0.0094 | 0.0138 | 0.0183 | 70% |
| V–Po | 2.916 | 1 | 0.0027 | 0.0043 | 0.0072 | 0.0105 | 0.0154 | 0.0204 | 67% |
| Rb–Po | 3.737 | 1 | 0.0039 | 0.0085 | 0.0160 | 0.0237 | 0.0354 | 0.0471 | 60% |
| Rb–Po | 3.744 | 1 | 0.0040 | 0.0087 | 0.0165 | 0.0244 | 0.0365 | 0.0485 | 60% |
| Rb–Po | 3.758 | 1 | 0.0042 | 0.0099 | 0.0189 | 0.0280 | 0.0419 | 0.0558 | 47% |
| Rb–Po | 3.764 | 1 | 0.0042 | 0.0100 | 0.0190 | 0.0282 | 0.0422 | 0.0561 | 47% |
| Rb–Po | 3.929 | 1 | 0.0053 | 0.0141 | 0.0271 | 0.0404 | 0.0605 | 0.0805 | 36% |
| Rb–Po | 3.930 | 1 | 0.0053 | 0.0140 | 0.0271 | 0.0404 | 0.0604 | 0.0804 | 37% |
| Rb–Po | 3.944 | 1 | 0.0052 | 0.0137 | 0.0265 | 0.0395 | 0.0590 | 0.0786 | 35% |
| Rb–Po | 3.949 | 1 | 0.0052 | 0.0138 | 0.0266 | 0.0397 | 0.0594 | 0.0791 | 35% |
| Rb–Po | 4.043 | 1 | 0.0062 | 0.0181 | 0.0352 | 0.0525 | 0.0786 | 0.1047 | 37% |
| Rb–Po | 4.046 | 1 | 0.0069 | 0.0215 | 0.0420 | 0.0627 | 0.0939 | 0.1251 | 24% |
| Rb–Po | 4.048 | 1 | 0.0063 | 0.0184 | 0.0358 | 0.0534 | 0.0800 | 0.1065 | 35% |
| Rb–Po | 4.049 | 1 | 0.0070 | 0.0219 | 0.0428 | 0.0639 | 0.0957 | 0.1275 | 24% |
| Rb–Po | 4.118 | 1 | 0.0061 | 0.0179 | 0.0348 | 0.0520 | 0.0778 | 0.1036 | 25% |
| Rb–Po | 4.120 | 1 | 0.0073 | 0.0232 | 0.0454 | 0.0679 | 0.1016 | 0.1354 | 27% |
| Rb–Po | 4.127 | 1 | 0.0074 | 0.0238 | 0.0466 | 0.0696 | 0.1042 | 0.1388 | 26% |
| Rb–Po | 4.141 | 1 | 0.0060 | 0.0176 | 0.0342 | 0.0511 | 0.0764 | 0.1018 | 25% |
| Rb–Po | 4.249 | 1 | 0.0064 | 0.0196 | 0.0382 | 0.0570 | 0.0854 | 0.1137 | 14% |
| Rb–Po | 4.256 | 1 | 0.0065 | 0.0202 | 0.0395 | 0.0590 | 0.0883 | 0.1176 | 13% |
| Rb–Po | 4.332 | 1 | 0.0058 | 0.0168 | 0.0326 | 0.0486 | 0.0727 | 0.0968 | 17% |
| Rb–Po | 4.336 | 1 | 0.0058 | 0.0169 | 0.0328 | 0.0490 | 0.0733 | 0.0976 | 16% |
| Po–Po | 3.103 | 1 | 0.0017 | 0.0031 | 0.0056 | 0.0082 | 0.0122 | 0.0162 | 77% |
| Po–Po | 3.357 | 1 | 0.0024 | 0.0056 | 0.0107 | 0.0159 | 0.0237 | 0.0316 | 57% |
| Po–Po | 3.373 | 1 | 0.0024 | 0.0056 | 0.0107 | 0.0159 | 0.0238 | 0.0317 | 56% |

Where a shell is narrow, a measurement sees its thermal σ² and the static variance of its lengths added together. By kind, and split at any gap of over 0.2 Å, these are:

| Pair | Contacts in the primitive cell | Mean length (Å) | Static variance (Å²) | Thermal σ² at 20 K (Å²) | At 300 K | Range of lengths (Å) | Range of σ² at 300 K |
| --- | --- | --- | --- | --- | --- | --- | --- |
| V–V from 3.11 Å | 1 | 3.106 | 0.0000 | 0.0032 | 0.0093 | 3.106 to 3.106 | 0.0093 to 0.0093 |
| V–V from 3.98 Å | 1 | 3.979 | 0.0000 | 0.0047 | 0.0232 | 3.979 to 3.979 | 0.0232 to 0.0232 |
| Rb–V from 4.32 Å | 2 | 4.321 | 0.0000 | 0.0060 | 0.0433 | 4.321 to 4.321 | 0.0430 to 0.0436 |
| Rb–V from 4.69 Å | 2 | 4.691 | 0.0000 | 0.0058 | 0.0383 | 4.686 to 4.696 | 0.0377 to 0.0389 |
| Rb–V from 5.01 Å | 2 | 5.018 | 0.0000 | 0.0081 | 0.0683 | 5.012 to 5.023 | 0.0678 to 0.0687 |
| V–Po | 10 | 2.714 | 0.0118 | 0.0021 | 0.0057 | 2.589 to 2.916 | 0.0034 to 0.0105 |
| Rb–Po | 20 | 4.031 | 0.0335 | 0.0057 | 0.0476 | 3.737 to 4.336 | 0.0237 to 0.0696 |
| Po–Po from 3.10 Å | 1 | 3.103 | 0.0000 | 0.0017 | 0.0082 | 3.103 to 3.103 | 0.0082 to 0.0082 |
| Po–Po from 3.36 Å | 2 | 3.365 | 0.0001 | 0.0024 | 0.0159 | 3.357 to 3.373 | 0.0159 to 0.0159 |

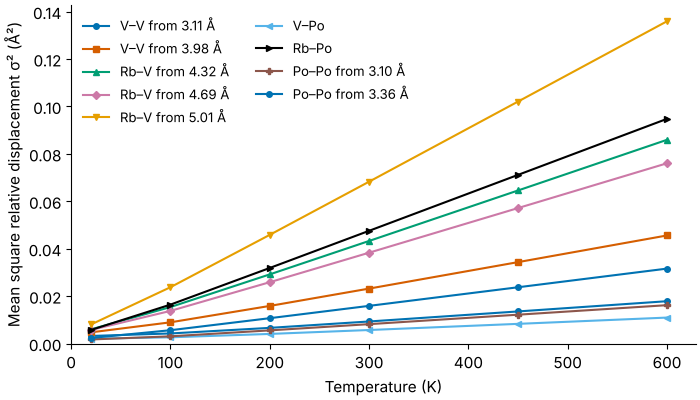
The mean σ² of each kind of near contact in S1. A stiff bond has a small value that rises slowly.

#### Pair distribution

Every pair within 13.5 Å adds a Gaussian of variance σ² at its distance. With ρᵢⱼ(r) the pairs of two elements per Å and per atom, each counted from both of its atoms, ρ the atoms per Å³ and w an element's weight, G(r) = Σ wᵢ·wⱼ·ρᵢⱼ(r)/(⟨w⟩²·r) − 4πr·ρ. Here ρ = 1/38.720. For X-rays w is taken as the atomic number. At 300 K, in 1/Å²:

| r (Å) | X-rays |
| --- | --- |
| 1.20 | −0.39 |
| 1.30 | −0.42 |
| 1.40 | −0.45 |
| 1.50 | −0.49 |
| 1.60 | −0.52 |
| 1.70 | −0.55 |
| 1.80 | −0.58 |
| 1.90 | −0.62 |
| 2.00 | −0.65 |
| 2.10 | −0.68 |
| 2.20 | −0.71 |
| 2.30 | −0.75 |
| 2.40 | −0.78 |
| 2.50 | −0.60 |
| 2.60 | 0.31 |
| 2.70 | 0.38 |
| 2.80 | −0.40 |
| 2.90 | −0.60 |
| 3.00 | −0.48 |
| 3.10 | −0.33 |
| 3.20 | −0.42 |
| 3.30 | −0.39 |
| 3.40 | −0.34 |
| 3.50 | −0.34 |
| 3.60 | 0.07 |
| 3.70 | 0.97 |
| 3.80 | 1.89 |
| 3.90 | 2.16 |
| 4.00 | 1.55 |
| 4.10 | 0.79 |
| 4.20 | 0.49 |
| 4.30 | 0.35 |
| 4.40 | 0.20 |
| 4.50 | 0.11 |
| 4.60 | −0.09 |
| 4.70 | −0.28 |
| 4.80 | −0.47 |
| 4.90 | −0.70 |
| 5.00 | −0.82 |
| 5.10 | −0.76 |
| 5.20 | −0.63 |
| 5.30 | −0.46 |
| 5.40 | −0.15 |
| 5.50 | 0.10 |
| 5.60 | −0.04 |
| 5.70 | −0.32 |
| 5.80 | −0.57 |
| 5.90 | −0.82 |
| 6.00 | −0.98 |
| 6.10 | −0.93 |
| 6.20 | −0.60 |
| 6.30 | −0.02 |
| 6.40 | 0.48 |
| 6.50 | 0.62 |
| 6.60 | 0.55 |
| 6.70 | 0.55 |
| 6.80 | 0.64 |
| 6.90 | 0.66 |
| 7.00 | 0.56 |
| 7.10 | 0.46 |
| 7.20 | 0.37 |
| 7.30 | 0.29 |
| 7.40 | 0.26 |
| 7.50 | 0.26 |
| 7.60 | 0.26 |
| 7.70 | 0.22 |
| 7.80 | 0.15 |
| 7.90 | 0.06 |
| 8.00 | −0.07 |

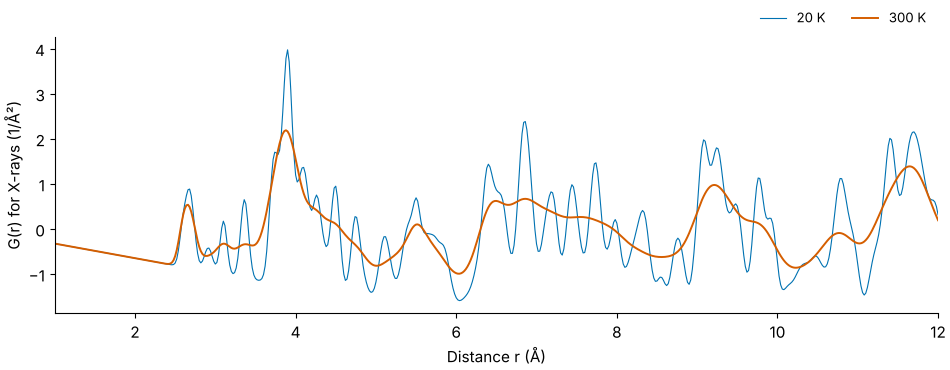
The reduced pair distribution function of S1 at 20 and 300 K, weighted for X-rays. The peaks' widths come from harmonic vibration alone, with no instrument's blur.

#### Kinetic energies and isotopes

An atom's kinetic energy K is half of its share of every mode's energy, and its mean force constant is its mass times its mean square angular frequency. K exceeds the classical 3kT/2 by an amount that, when hot, goes as the force constant over the mass, so among one element's sites the stiffest draws the heavy isotopes most. Modes too soft to count elsewhere are given their classical energy here. For a nominal isotope one unit heavier than the element's mean mass m, whether or not it has one, ln β = (K/kT − 3/2)/(m + 1), to first order in the mass. For the first site below at 300 K that is (42.606/25.852 − 1.5)/(50.94 + 1) = 2.85×10⁻³. Between two phases at equilibrium the difference of their 1000 ln β is the vibrational part of the fractionation, per thousand. In the heaviest elements the nucleus's size matters more.

| Element | Atoms | Nearest neighbour (Å) | K at 20 K (meV) | K at 300 K | K at 600 K | Force constant (N/m) | 1000 ln β at 300 K | At 600 K |
| --- | --- | --- | --- | --- | --- | --- | --- | --- |
| V | 1 | 2.599 | 20.438 | 42.606 | 79.504 | 158 | 2.85 | 0.73 |
| V | 1 | 2.589 | 20.526 | 42.633 | 79.518 | 159 | 2.87 | 0.73 |
| Rb | 1 | 3.744 | 5.308 | 39.016 | 77.675 | 16 | 0.11 | 0.03 |
| Rb | 1 | 3.737 | 5.316 | 39.017 | 77.676 | 16 | 0.11 | 0.03 |
| Po | 1 | 2.654 | 6.688 | 39.255 | 77.796 | 80 | not calculated | not calculated |
| Po | 1 | 2.589 | 6.980 | 39.361 | 77.851 | 98 | not calculated | not calculated |
| Po | 1 | 2.725 | 6.533 | 39.214 | 77.775 | 73 | not calculated | not calculated |
| Po | 1 | 2.718 | 6.540 | 39.215 | 77.775 | 73 | not calculated | not calculated |
| Po | 1 | 2.599 | 6.941 | 39.350 | 77.845 | 96 | not calculated | not calculated |
| Po | 1 | 2.665 | 6.604 | 39.239 | 77.788 | 77 | not calculated | not calculated |

### Limits

As a test, six supercells were drawn from the harmonic phonons' own distribution of displacements, with zero-point motion. This is the rms force that the harmonic constants miss in them, as a share of the whole, at the first of 100, 300 and 600 K where it passes 40%. A large share need not shift an element's mean frequency much.

| T (K) | All atoms of S1 | V | Rb | Po |
| --- | --- | --- | --- | --- |
| 600 | 36% | 33% | 49% | 37% |

The motion is harmonic, so the peaks are symmetric. These values have no error bar of their own. As relaxed in the potential, S1 has only the symmetry P1 within the tolerance used, so tensors' entries that DFT's P-1 forbids, and small differences between its equal sites, shouldn't be trusted. This potential isn't exactly invariant under rotation, so that need not be a real distortion. For Rb in S1 49% of the rms force isn't harmonic at 600 K, so that element's motion is rough from there. No separate long-range electric term is added to the phonons, so the splitting of longitudinal from transverse optical modes is missing at Γ and rough near it. No neutron scattering length is tabulated for Po in pymatgen, so no G(r) is given for neutrons.
